# Simulated properties of Sc2Ti3Si3H30, polymorph S34

The nominal charges in Sc2Ti3Si3H30 are Sc +3, Ti +4, Si +4 and H -1. A structure search gave the polymorphs and their orderings their names. “The learned potential” is the interatomic potential of that search. These logs supplement a report on the compound, whose other calculations supply the inputs that aren't derived here.

S34, an ordered state, as relaxed in r²SCAN+rVV10 with no U, in fractional coordinates:
P1; a 3.135, b 5.095, c 25.562, α 89.0, β 88.9, γ 89.9
Sc 0.652 0.214 0.856
Sc 0.196 0.479 0.555
Ti 0.156 0.677 0.825
Ti 0.177 0.723 0.696
Ti 0.690 0.995 0.604
Si 0.666 0.965 0.760
Si 0.668 0.442 0.753
Si 0.177 0.227 0.676
H 0.780 0.076 0.405
H 0.311 0.654 0.357
H 0.530 0.656 0.230
H 0.553 0.672 0.106
H 0.701 0.066 0.945
H 0.994 0.078 0.048
H 0.426 0.544 0.370
H 0.008 0.165 0.185
H 0.195 0.084 0.564
H 0.140 0.775 0.484
H 0.683 0.749 0.658
H 0.149 0.429 0.888
H 0.690 0.345 0.596
H 0.567 0.188 0.949
H 0.651 0.636 0.861
H 0.316 0.683 0.475
H 0.067 0.157 0.307
H 0.114 0.073 0.166
H 0.862 0.171 0.064
H 0.206 0.635 0.973
H 0.413 0.569 0.118
H 0.947 0.055 0.292
H 0.626 0.565 0.249
H 0.698 0.380 0.510
H 0.760 0.151 0.429
H 0.698 0.731 0.556
H 0.148 0.963 0.872
H 0.189 0.770 0.615
H 0.241 0.640 0.002
H 0.158 0.326 0.812
Sc has 9 or 10 H at 1.99–2.38 Å; Ti has 3 to 7 H at 1.79–2.06 Å; Si has 0 or 2 H at 2.24–2.25 Å; H–H contacts of 0.74–0.76 Å; Ti–Si contacts of 2.57 Å.
By those neighbours, the Sc polyhedra share faces with one another and form chains; the Ti polyhedra share corners and edges with one another and form chains; the Si polyhedra share corners with one another and form isolated groups and chains. All the bonds between cations and anions together form isolated groups and sheets.

A calculation below may use another cell or other axes, or relax the structure again.

## Fermi surface and conduction of Sc2Ti3Si3H30 (S34)

The bands are VASP's, in r²SCAN, with a Hubbard U where the polymorph has one.

The values are those of state S34, which stands for the polymorph.

The cell, in Å, is the one relaxed in r²SCAN+rVV10, with 38 atoms. Tensors are in its Cartesian frame.

```
    3.1351     0.0003     0.0008
    0.0085     5.0945     0.0023
    0.4811     0.4128    25.5543
```

The density was found in r²SCAN without spin polarisation or U, in VASP, with plane waves to 500 eV on a 10×6×2 mesh. The levels were then calculated on a 22×14×4 mesh, at 620 distinct points, and BoltzTraP2's Fourier series carried them to a 165×99×21 one. All that took 3038 s on 16 CPUs (AMD EPYC). These are the levels of the 8 bands that come nearest to the Fermi level, in eV from VASP's value of it, at the 120 points where one is nearest.

| k | Band 46 | Band 47 | Band 48 | Band 49 | Band 50 | Band 51 | Band 52 | Band 53 |
| --- | --- | --- | --- | --- | --- | --- | --- | --- |
| (0.091, 0.357, 0) | −1.146 | −0.693 | −0.294 | −0.002 | 0.334 | 0.558 | 0.791 | 0.989 |
| (0.091, 0.357, 0.25) | −1.146 | −0.693 | −0.294 | −0.002 | 0.334 | 0.558 | 0.791 | 0.989 |
| (−0.091, −0.357, 0.25) | −1.146 | −0.693 | −0.294 | −0.002 | 0.334 | 0.558 | 0.791 | 0.989 |
| (0.091, 0.357, 0.5) | −1.146 | −0.693 | −0.294 | −0.002 | 0.334 | 0.558 | 0.791 | 0.989 |
| (−0.091, 0.357, 0) | −1.144 | −0.696 | −0.290 | 0.003 | 0.342 | 0.570 | 0.789 | 0.992 |
| (−0.091, 0.357, 0.25) | −1.144 | −0.696 | −0.290 | 0.003 | 0.342 | 0.570 | 0.789 | 0.992 |
| (0.091, −0.357, 0.25) | −1.144 | −0.696 | −0.290 | 0.003 | 0.342 | 0.570 | 0.789 | 0.992 |
| (−0.091, 0.357, 0.5) | −1.144 | −0.696 | −0.290 | 0.003 | 0.342 | 0.570 | 0.789 | 0.992 |
| (0.045, 0, 0) | −1.332 | −0.465 | −0.275 | 0.004 | 0.530 | 0.713 | 0.761 | 0.970 |
| (0.045, 0, 0.25) | −1.332 | −0.465 | −0.275 | 0.004 | 0.530 | 0.713 | 0.761 | 0.970 |
| (−0.045, 0, 0.25) | −1.332 | −0.465 | −0.275 | 0.004 | 0.530 | 0.713 | 0.761 | 0.970 |
| (0.045, 0, 0.5) | −1.332 | −0.465 | −0.275 | 0.004 | 0.530 | 0.713 | 0.761 | 0.970 |
| (−0.182, 0.286, 0) | −2.002 | −1.325 | −0.785 | −0.650 | −0.007 | 0.111 | 0.629 | 0.927 |
| (−0.182, 0.286, 0.25) | −2.002 | −1.325 | −0.785 | −0.650 | −0.007 | 0.111 | 0.629 | 0.927 |
| (0.182, −0.286, 0.25) | −2.002 | −1.325 | −0.785 | −0.650 | −0.007 | 0.111 | 0.629 | 0.927 |
| (−0.182, 0.286, 0.5) | −2.002 | −1.325 | −0.785 | −0.650 | −0.007 | 0.111 | 0.629 | 0.927 |
| (0.045, 0.429, 0) | −0.815 | −0.529 | 0.010 | 0.227 | 0.450 | 0.765 | 0.837 | 0.997 |
| (−0.045, 0.429, 0) | −0.814 | −0.529 | 0.010 | 0.230 | 0.453 | 0.768 | 0.837 | 0.996 |
| (0.045, 0.429, 0.25) | −0.815 | −0.529 | 0.010 | 0.227 | 0.450 | 0.765 | 0.837 | 0.997 |
| (−0.045, 0.429, 0.25) | −0.814 | −0.529 | 0.010 | 0.230 | 0.453 | 0.768 | 0.837 | 0.996 |
| (0.045, −0.429, 0.25) | −0.814 | −0.529 | 0.010 | 0.230 | 0.453 | 0.768 | 0.837 | 0.996 |
| (−0.045, −0.429, 0.25) | −0.815 | −0.529 | 0.010 | 0.227 | 0.450 | 0.765 | 0.837 | 0.997 |
| (0.045, 0.429, 0.5) | −0.815 | −0.529 | 0.010 | 0.227 | 0.450 | 0.765 | 0.837 | 0.997 |
| (−0.045, 0.429, 0.5) | −0.814 | −0.529 | 0.010 | 0.230 | 0.453 | 0.768 | 0.837 | 0.996 |
| (0.045, 0.357, 0) | −1.091 | −0.505 | −0.012 | 0.291 | 0.520 | 0.727 | 0.819 | 0.951 |
| (−0.045, 0.357, 0) | −1.090 | −0.505 | −0.012 | 0.296 | 0.527 | 0.732 | 0.814 | 0.951 |
| (0.045, 0.357, 0.25) | −1.091 | −0.505 | −0.012 | 0.291 | 0.520 | 0.727 | 0.819 | 0.951 |
| (−0.045, 0.357, 0.25) | −1.090 | −0.505 | −0.012 | 0.296 | 0.527 | 0.732 | 0.814 | 0.951 |
| (0.045, −0.357, 0.25) | −1.090 | −0.505 | −0.012 | 0.296 | 0.527 | 0.732 | 0.814 | 0.951 |
| (−0.045, −0.357, 0.25) | −1.091 | −0.505 | −0.012 | 0.291 | 0.520 | 0.727 | 0.819 | 0.951 |
| (0.045, 0.357, 0.5) | −1.091 | −0.505 | −0.012 | 0.291 | 0.520 | 0.727 | 0.819 | 0.951 |
| (−0.045, 0.357, 0.5) | −1.090 | −0.505 | −0.012 | 0.296 | 0.527 | 0.732 | 0.814 | 0.951 |
| (0.045, 0.5, 0) | −0.663 | −0.557 | 0.015 | 0.197 | 0.420 | 0.779 | 0.824 | 1.042 |
| (0.045, 0.5, 0.25) | −0.663 | −0.557 | 0.015 | 0.197 | 0.420 | 0.779 | 0.824 | 1.042 |
| (−0.045, 0.5, 0.25) | −0.663 | −0.557 | 0.015 | 0.197 | 0.420 | 0.779 | 0.824 | 1.042 |
| (0.045, 0.5, 0.5) | −0.663 | −0.557 | 0.015 | 0.197 | 0.420 | 0.779 | 0.824 | 1.042 |
| (0.136, 0.5, 0) | −1.124 | −0.911 | −0.524 | −0.356 | −0.018 | 0.385 | 0.598 | 0.997 |
| (0.136, 0.5, 0.25) | −1.124 | −0.911 | −0.524 | −0.356 | −0.018 | 0.385 | 0.598 | 0.997 |
| (−0.136, 0.5, 0.25) | −1.124 | −0.911 | −0.524 | −0.356 | −0.018 | 0.385 | 0.598 | 0.997 |
| (0.136, 0.5, 0.5) | −1.124 | −0.911 | −0.524 | −0.356 | −0.018 | 0.385 | 0.598 | 0.997 |
| (0.227, 0.214, 0) | −2.253 | −1.600 | −1.121 | −0.797 | −0.282 | −0.021 | 0.597 | 0.992 |
| (0.227, 0.214, 0.25) | −2.253 | −1.600 | −1.121 | −0.797 | −0.282 | −0.021 | 0.597 | 0.992 |
| (−0.227, −0.214, 0.25) | −2.253 | −1.600 | −1.121 | −0.797 | −0.282 | −0.021 | 0.597 | 0.992 |
| (0.227, 0.214, 0.5) | −2.253 | −1.600 | −1.121 | −0.797 | −0.282 | −0.021 | 0.597 | 0.992 |
| (0.227, 0.286, 0) | −2.332 | −1.549 | −1.199 | −0.859 | −0.248 | −0.027 | 0.526 | 0.949 |
| (0.227, 0.286, 0.25) | −2.332 | −1.549 | −1.199 | −0.859 | −0.248 | −0.027 | 0.526 | 0.949 |
| (−0.227, −0.286, 0.25) | −2.332 | −1.549 | −1.199 | −0.859 | −0.248 | −0.027 | 0.526 | 0.949 |
| (0.227, 0.286, 0.5) | −2.332 | −1.549 | −1.199 | −0.859 | −0.248 | −0.027 | 0.526 | 0.949 |
| (−0.045, 0.071, 0) | −1.365 | −0.459 | −0.235 | 0.029 | 0.529 | 0.706 | 0.765 | 0.972 |
| (−0.045, 0.071, 0.25) | −1.365 | −0.459 | −0.235 | 0.029 | 0.529 | 0.706 | 0.765 | 0.972 |
| (0.045, −0.071, 0.25) | −1.365 | −0.459 | −0.235 | 0.029 | 0.529 | 0.706 | 0.765 | 0.972 |
| (−0.045, 0.071, 0.5) | −1.365 | −0.459 | −0.235 | 0.029 | 0.529 | 0.706 | 0.765 | 0.972 |
| (0.045, 0.071, 0) | −1.365 | −0.459 | −0.237 | 0.030 | 0.527 | 0.704 | 0.767 | 0.972 |
| (0.045, 0.071, 0.25) | −1.365 | −0.459 | −0.237 | 0.030 | 0.527 | 0.704 | 0.767 | 0.972 |
| (−0.045, −0.071, 0.25) | −1.365 | −0.459 | −0.237 | 0.030 | 0.527 | 0.704 | 0.767 | 0.972 |
| (0.045, 0.071, 0.5) | −1.365 | −0.459 | −0.237 | 0.030 | 0.527 | 0.704 | 0.767 | 0.972 |
| (0.182, 0.286, 0) | −1.998 | −1.326 | −0.794 | −0.655 | −0.031 | 0.109 | 0.629 | 0.917 |
| (0.182, 0.286, 0.25) | −1.998 | −1.326 | −0.794 | −0.655 | −0.031 | 0.109 | 0.629 | 0.917 |
| (−0.182, −0.286, 0.25) | −1.998 | −1.326 | −0.794 | −0.655 | −0.031 | 0.109 | 0.629 | 0.917 |
| (0.182, 0.286, 0.5) | −1.998 | −1.326 | −0.794 | −0.655 | −0.031 | 0.109 | 0.629 | 0.917 |
| (0, 0, 0) | −1.319 | −0.374 | −0.179 | 0.032 | 0.575 | 0.818 | 0.840 | 0.871 |
| (−0.227, 0.214, 0) | −2.251 | −1.597 | −1.113 | −0.791 | −0.256 | −0.032 | 0.597 | 1.018 |
| (0, 0, 0.25) | −1.319 | −0.374 | −0.179 | 0.032 | 0.575 | 0.818 | 0.840 | 0.871 |
| (−0.227, 0.214, 0.25) | −2.251 | −1.597 | −1.113 | −0.791 | −0.256 | −0.032 | 0.597 | 1.018 |
| (0.227, −0.214, 0.25) | −2.251 | −1.597 | −1.113 | −0.791 | −0.256 | −0.032 | 0.597 | 1.018 |
| (0, 0, 0.5) | −1.319 | −0.374 | −0.179 | 0.032 | 0.575 | 0.818 | 0.840 | 0.871 |
| (−0.227, 0.214, 0.5) | −2.251 | −1.597 | −1.113 | −0.791 | −0.256 | −0.032 | 0.597 | 1.018 |
| (0.227, 0.5, 0) | −2.150 | −1.583 | −1.128 | −0.596 | −0.278 | −0.033 | 0.334 | 0.840 |
| (0.227, 0.5, 0.25) | −2.150 | −1.583 | −1.128 | −0.597 | −0.278 | −0.033 | 0.334 | 0.840 |
| (−0.227, 0.5, 0.25) | −2.150 | −1.583 | −1.128 | −0.597 | −0.278 | −0.033 | 0.334 | 0.840 |
| (0.227, 0.5, 0.5) | −2.150 | −1.583 | −1.128 | −0.596 | −0.278 | −0.033 | 0.334 | 0.840 |
| (0.136, 0.429, 0) | −1.184 | −0.933 | −0.541 | −0.383 | 0.034 | 0.367 | 0.626 | 0.958 |
| (0.136, 0.429, 0.25) | −1.184 | −0.933 | −0.541 | −0.383 | 0.034 | 0.367 | 0.626 | 0.958 |
| (−0.136, −0.429, 0.25) | −1.184 | −0.933 | −0.541 | −0.383 | 0.034 | 0.367 | 0.626 | 0.958 |
| (0.136, 0.429, 0.5) | −1.184 | −0.933 | −0.541 | −0.383 | 0.034 | 0.367 | 0.626 | 0.958 |
| (0, 0.071, 0) | −1.353 | −0.370 | −0.116 | 0.035 | 0.577 | 0.804 | 0.842 | 0.885 |
| (0, 0.071, 0.25) | −1.353 | −0.370 | −0.116 | 0.035 | 0.577 | 0.804 | 0.842 | 0.885 |
| (0, −0.071, 0.25) | −1.353 | −0.370 | −0.116 | 0.035 | 0.577 | 0.804 | 0.842 | 0.885 |
| (0, 0.071, 0.5) | −1.353 | −0.370 | −0.116 | 0.035 | 0.577 | 0.804 | 0.842 | 0.885 |
| (−0.227, 0.286, 0) | −2.331 | −1.545 | −1.193 | −0.854 | −0.220 | −0.036 | 0.532 | 0.973 |
| (−0.227, 0.286, 0.25) | −2.331 | −1.545 | −1.193 | −0.854 | −0.220 | −0.036 | 0.532 | 0.973 |
| (0.227, −0.286, 0.25) | −2.331 | −1.545 | −1.193 | −0.854 | −0.220 | −0.036 | 0.532 | 0.973 |
| (−0.227, 0.286, 0.5) | −2.331 | −1.545 | −1.193 | −0.854 | −0.220 | −0.036 | 0.532 | 0.973 |
| (−0.091, 0.071, 0) | −1.419 | −0.842 | −0.364 | −0.038 | 0.383 | 0.545 | 0.681 | 1.063 |
| (−0.136, 0.429, 0) | −1.185 | −0.932 | −0.538 | −0.380 | 0.038 | 0.381 | 0.625 | 0.955 |
| (−0.091, 0.071, 0.25) | −1.419 | −0.842 | −0.364 | −0.038 | 0.383 | 0.546 | 0.681 | 1.063 |
| (−0.136, 0.429, 0.25) | −1.185 | −0.932 | −0.538 | −0.380 | 0.038 | 0.381 | 0.625 | 0.955 |
| (0.136, −0.429, 0.25) | −1.185 | −0.932 | −0.538 | −0.380 | 0.038 | 0.381 | 0.625 | 0.955 |
| (0.091, −0.071, 0.25) | −1.419 | −0.842 | −0.364 | −0.038 | 0.383 | 0.546 | 0.681 | 1.063 |
| (−0.091, 0.071, 0.5) | −1.419 | −0.842 | −0.364 | −0.038 | 0.383 | 0.546 | 0.681 | 1.063 |
| (−0.136, 0.429, 0.5) | −1.185 | −0.932 | −0.538 | −0.380 | 0.038 | 0.381 | 0.625 | 0.955 |
| (0.091, 0.071, 0) | −1.418 | −0.841 | −0.367 | −0.039 | 0.379 | 0.546 | 0.679 | 1.059 |
| (0.091, 0.071, 0.25) | −1.418 | −0.841 | −0.367 | −0.039 | 0.379 | 0.546 | 0.679 | 1.059 |
| (−0.091, −0.071, 0.25) | −1.418 | −0.841 | −0.367 | −0.039 | 0.379 | 0.546 | 0.679 | 1.059 |
| (0.091, 0.071, 0.5) | −1.418 | −0.841 | −0.367 | −0.039 | 0.379 | 0.546 | 0.679 | 1.059 |
| (−0.227, 0.429, 0) | −2.172 | −1.558 | −1.156 | −0.684 | −0.252 | −0.040 | 0.377 | 0.855 |
| (−0.227, 0.429, 0.25) | −2.172 | −1.558 | −1.156 | −0.684 | −0.252 | −0.040 | 0.377 | 0.855 |
| (0.227, −0.429, 0.25) | −2.172 | −1.558 | −1.156 | −0.684 | −0.252 | −0.040 | 0.377 | 0.855 |
| (−0.227, 0.429, 0.5) | −2.172 | −1.558 | −1.156 | −0.684 | −0.252 | −0.040 | 0.377 | 0.855 |
| (0, 0.143, 0) | −1.410 | −0.376 | 0.045 | 0.057 | 0.571 | 0.787 | 0.840 | 0.912 |
| (0, 0.143, 0.25) | −1.410 | −0.376 | 0.045 | 0.057 | 0.571 | 0.787 | 0.840 | 0.912 |
| (0, −0.143, 0.25) | −1.410 | −0.376 | 0.045 | 0.057 | 0.571 | 0.787 | 0.840 | 0.912 |
| (0, 0.143, 0.5) | −1.410 | −0.376 | 0.045 | 0.057 | 0.571 | 0.787 | 0.840 | 0.912 |
| (−0.182, 0.357, 0) | −1.837 | −1.242 | −0.806 | −0.695 | −0.046 | 0.125 | 0.547 | 0.909 |
| (−0.091, 0.429, 0) | −0.880 | −0.674 | −0.304 | −0.046 | 0.251 | 0.590 | 0.783 | 1.043 |
| (−0.182, 0.357, 0.25) | −1.837 | −1.242 | −0.806 | −0.695 | −0.046 | 0.125 | 0.547 | 0.909 |
| (−0.091, 0.429, 0.25) | −0.880 | −0.674 | −0.304 | −0.046 | 0.251 | 0.590 | 0.783 | 1.043 |
| (0.091, −0.429, 0.25) | −0.880 | −0.674 | −0.304 | −0.046 | 0.251 | 0.590 | 0.783 | 1.043 |
| (0.182, −0.357, 0.25) | −1.837 | −1.242 | −0.806 | −0.695 | −0.046 | 0.125 | 0.547 | 0.909 |
| (−0.182, 0.357, 0.5) | −1.837 | −1.242 | −0.806 | −0.695 | −0.046 | 0.125 | 0.547 | 0.909 |
| (−0.091, 0.429, 0.5) | −0.880 | −0.674 | −0.305 | −0.046 | 0.251 | 0.590 | 0.783 | 1.043 |
| (−0.182, 0.214, 0) | −2.076 | −1.390 | −0.790 | −0.505 | −0.047 | 0.131 | 0.706 | 0.933 |
| (−0.182, 0.214, 0.25) | −2.076 | −1.390 | −0.790 | −0.505 | −0.047 | 0.131 | 0.706 | 0.933 |
| (0.182, −0.214, 0.25) | −2.076 | −1.390 | −0.790 | −0.505 | −0.047 | 0.131 | 0.706 | 0.933 |
| (−0.182, 0.214, 0.5) | −2.076 | −1.390 | −0.790 | −0.505 | −0.047 | 0.131 | 0.706 | 0.933 |
| (0.091, 0.429, 0) | −0.882 | −0.672 | −0.307 | −0.048 | 0.247 | 0.582 | 0.783 | 1.043 |
| (0.227, 0.429, 0) | −2.173 | −1.561 | −1.159 | −0.686 | −0.259 | −0.048 | 0.373 | 0.856 |
| (0.091, 0.429, 0.25) | −0.882 | −0.672 | −0.307 | −0.048 | 0.247 | 0.582 | 0.783 | 1.043 |
| (0.227, 0.429, 0.25) | −2.173 | −1.561 | −1.159 | −0.686 | −0.259 | −0.048 | 0.373 | 0.856 |
| (−0.227, −0.429, 0.25) | −2.173 | −1.561 | −1.159 | −0.686 | −0.259 | −0.048 | 0.373 | 0.856 |

For the density VASP printed:

```
       N       E                     dE             d eps       ncg     rms          rms(c)
DAV:   1    -0.210770073531E+03   -0.21077E+03   -0.62683E+00 19872   0.155E+01    0.560E+00
DAV:   2    -0.220020431657E+03   -0.92504E+01   -0.61753E+01 20984   0.327E+01    0.200E+01
DAV:   3    -0.210059420126E+03    0.99610E+01   -0.38337E+01 20474   0.320E+01    0.609E+00
DAV:   4    -0.209674875881E+03    0.38454E+00   -0.22589E+00 21064   0.923E+00    0.272E+00
DAV:   5    -0.209605833527E+03    0.69042E-01   -0.27670E-01 20824   0.332E+00    0.223E+00
DAV:   6    -0.209552954445E+03    0.52879E-01   -0.79488E-02 21616   0.157E+00    0.170E+00
DAV:   7    -0.209549717559E+03    0.32369E-02   -0.79137E-02 21496   0.158E+00    0.120E+00
DAV:   8    -0.209522843419E+03    0.26874E-01   -0.87079E-02 21368   0.181E+00    0.226E-01
DAV:   9    -0.209523050775E+03   -0.20736E-03   -0.15902E-02 21000   0.574E-01    0.976E-02
DAV:  10    -0.209522979858E+03    0.70917E-04   -0.15382E-03 20608   0.256E-01    0.830E-02
DAV:  11    -0.209522645646E+03    0.33421E-03   -0.41090E-04 20128   0.171E-01    0.478E-02
DAV:  12    -0.209522626684E+03    0.18963E-04   -0.19063E-04 16648   0.883E-02    0.242E-02
DAV:  13    -0.209522565007E+03    0.61677E-04   -0.53498E-05 12616   0.750E-02    0.126E-02
DAV:  14    -0.209522560263E+03    0.47436E-05   -0.53837E-05 14192   0.485E-02
   1 F= -.20952256E+03 E0= -.20951183E+03  d E =-.214703E-01
```

### The Fermi surface

Counting the electrons on the fine mesh at 300 K puts the Fermi level −10 meV from VASP's. The sheets are:

| Band | Share of the zone filled | States per eV and cell | Speed (10⁶ m/s) | Width (eV) |
| --- | --- | --- | --- | --- |
| 48 | 0.943 | 0.656 | 0.38 | 2.25 |
| 49 | 0.818 | 1.13 | 0.35 | 2.00 |
| 50 | 0.671 | 0.868 | 0.37 | 1.41 |
| 51 | 0.568 | 1.13 | 0.29 | 1.58 |

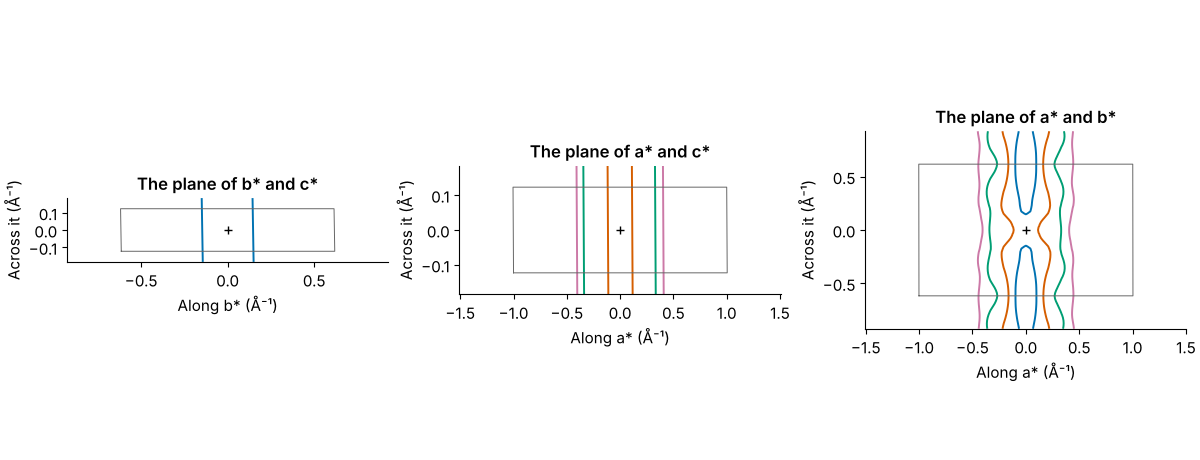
The Fermi surface of Sc2Ti3Si3H30 (S34), cut by three planes through Γ, which the cross marks. The grey outline is one cell of the reciprocal lattice, whose a*, b* and c* lie along the Cartesian directions (1.00, 0.00, −0.02), (0.00, 1.00, −0.02) and (0.00, 0.00, 1.00). A long, thin plane is stretched, so its two axes have different scales. Colours tell the bands apart.

### Conduction

With one time τ between collisions, σ/τ = e² ∑ vv (−∂f/∂E) over a unit volume. At 300 K, in 10¹⁹ S/(m s), it is:

```
   16.182    -0.022     0.004
   -0.022     1.139     0.001
    0.004     0.001     0.000
```

Each principal value gives a plasma energy ħ√(σ/τε₀). With one free path λ instead, σ/λ is the same sum with each term over its speed. In 10¹⁴ S/m² it is:

```
    4.294    -0.001     0.001
   -0.001     0.383     0.000
    0.001     0.000     0.000
```

4 bands cross the Fermi level, with 0.10 states per eV and atom and a root mean square speed of 0.34×10⁶ m/s. The unscreened plasma energies along the principal axes are under 0.01, 0.75 and 2.8 eV. The product of the resistivity and the free path is 64×10⁻¹⁶ Ω m², the inverse of the mean σ/λ, which is for grains side by side.

| T (K) | Fermi level (meV) | States per eV and atom | σ/τ (S/(m s)) | σ/τ on the coarser mesh | S (μV/K) | S on the coarser mesh |
| --- | --- | --- | --- | --- | --- | --- |
| 300 | −10 | 0.0996 | 5.77×10¹⁹ | 5.85×10¹⁹ | +7.0 | +6.9 |
| 600 | −6 | 0.103 | 5.69×10¹⁹ | 5.75×10¹⁹ | +13.9 | +14.2 |
| 900 | +2 | 0.104 | 5.63×10¹⁹ | 5.66×10¹⁹ | +19.2 | +19.9 |

### Limits

The crystal conducts over twenty times worse along (0.00, 0.00, 1.00) than across it, so band transport hardly applies that way. Two bands touch within 0.1 eV of the Fermi level. The Fourier series rounds that crossing, which tends to make the density of states too high and the speeds too low. A mesh twice as coarse, on the same density, changes the mean σ/τ by 1%, and a Fourier series smooths the places where bands cross. Spin–orbit coupling is left out. The time between collisions wasn't calculated, since that needs the coupling to phonons, so no resistivity is predicted. One time for all carriers often gives a metal's Seebeck coefficient the wrong sign.
